# Simulated properties of KRbTlV3Cl9, polymorph S1264

The nominal charges in KRbTlV3Cl9 are K +1, Rb +1, Tl +1, V +2 and Cl -1. A structure search gave the polymorphs and their orderings their names. “The learned potential” is the interatomic potential of that search. Our DFT code, like VASP, is a plane-wave DFT code. r²SCAN+EpsX is a hybrid whose share of exact exchange is set by the crystal's calculated ε∞. These logs supplement a report on the compound, whose other calculations supply the inputs that aren't derived here.

S1264, an ordered state, as relaxed in r²SCAN+rVV10 with no U, in fractional coordinates:
P-1; a 8.568, b 9.496, c 9.582, α 77.2, β 81.6, γ 82.1
K 2i 0.250 0.578 0.917
Rb 2i 0.085 0.757 0.412
Tl 2i 0.418 0.086 0.745
V 2i 0.831 0.831 0.837
V 1a 0.000 0.000 0.000
V 1h 0.500 0.500 0.500
V 2i 0.666 0.665 0.669
Cl 2i 0.250 0.086 0.409
Cl 2i 0.084 0.248 0.918
Cl 2i 0.927 0.597 0.766
Cl 2i 0.096 0.924 0.769
Cl 2i 0.238 0.405 0.565
Cl 2i 0.405 0.733 0.575
Cl 2i 0.578 0.418 0.747
Cl 2i 0.264 0.935 0.090
Cl 2i 0.431 0.265 0.097
K has 10 Cl at 3.26–3.74 Å; Rb has 10 Cl at 3.30–3.68 Å; Tl has 10 Cl at 3.30–3.71 Å; V has 6 Cl at 2.47–2.49 Å.
By those neighbours, the K polyhedra share faces with one another and form chains; the Rb polyhedra share edges with one another and form chains; the Tl polyhedra share edges with one another and form chains; the V polyhedra share faces with one another and form chains. All the bonds between cations and anions together form a three-dimensional network.

A calculation below may use another cell or other axes, or relax the structure again.

## Magnetism of KRbTlV3Cl9, polymorph S1264

These runs look for the magnetic ground state. They fix a Hubbard U, try several fillings of the open shells, and go on to compare spin orders where there are any to compare.

Starting structure, polymorph S1264, as r²SCAN+rVV10 relaxed it
atoms  volume (Å³ an atom)
30     24.923

Our DFT code, linear response in r²SCAN+U, polymorph S1264, in a first state, with U in = V 4.0 eV, cell repeated 1×1×1
Crystal: 30 atoms, lattice volume = 747.678 Å³
V (atom 20 and its equivalents): n₀ = 3.5698, χ₀ = -0.1141 eV⁻¹, χ = -0.0800 eV⁻¹, U = 3.736 eV
V (atom 21 and its equivalents): n₀ = 3.5690, χ₀ = -0.1142 eV⁻¹, χ = -0.0800 eV⁻¹, U = 3.742 eV
V (atom 22 and its equivalents): n₀ = 3.5708, χ₀ = -0.1140 eV⁻¹, χ = -0.0799 eV⁻¹, U = 3.746 eV
V (atom 23 and its equivalents): n₀ = 3.5691, χ₀ = -0.1137 eV⁻¹, χ = -0.0798 eV⁻¹, U = 3.732 eV

Our DFT code, linear response in r²SCAN+U, polymorph S1264, in the lowest state of the search below, with U in = V 3.74 eV, cell repeated 1×1×1
Crystal: 30 atoms, lattice volume = 747.678 Å³
V (atom 20 and its equivalents): n₀ = 3.5783, χ₀ = -0.1167 eV⁻¹, χ = -0.0811 eV⁻¹, U = 3.760 eV
V (atom 21 and its equivalents): n₀ = 3.5775, χ₀ = -0.1168 eV⁻¹, χ = -0.0811 eV⁻¹, U = 3.766 eV
V (atom 22 and its equivalents): n₀ = 3.5793, χ₀ = -0.1166 eV⁻¹, χ = -0.0810 eV⁻¹, U = 3.770 eV
V (atom 23 and its equivalents): n₀ = 3.5776, χ₀ = -0.1163 eV⁻¹, χ = -0.0810 eV⁻¹, U = 3.756 eV

U by element, polymorph S1264. The U used comes from the state before the last search, as the mean over that element's sites, and the last column is how far it moves when recalculated in that search's lowest state
element  U used (eV)  from             change (eV)
V        3.74         linear response  0.02

Occupation-matrix control in r²SCAN+U, polymorph S1264, V with 3 electrons: 12 of 12 starts converged (the shell has 10 high-spin fillings), and the lowest 10 are listed
start                  above lowest (eV an ion)  gap (eV)  moments (μB)
↑ xz yz xy, ↓ none     0.0000                    4.08      V |m| 2.51 to 2.52
↑ xz x2-y2 xy, ↓ none  0.0000                    4.08      V |m| 2.51 to 2.52
↑ yz x2-y2 xy, ↓ none  0.0000                    4.08      V |m| 2.51 to 2.52
↑ z2 xz yz, ↓ none     0.0000                    4.08      V |m| 2.51 to 2.52
↑ xz yz x2-y2, ↓ none  1.0217                    2.48      V |m| 2.50 to 2.51
↑ xz yz, ↓ xz          1.0474                    3.68      V |m| 0.82 to 0.87
↑ xz yz, ↓ yz          1.0536                    3.40      V |m| 0.84 to 0.85
↑ z2 xz xy, ↓ none     1.0583                    2.30      V |m| 2.50 to 2.51
↑ z2 yz xy, ↓ none     1.0617                    2.45      V |m| 2.50 to 2.51
↑ z2 x2-y2 xy, ↓ none  2.5433                    1.01      V |m| 2.48 to 2.49

Our DFT code, U-ramping in r²SCAN+U, polymorph S1264 (some columns)
ramp step   1: up U = 0.0000 eV  F+E_penalty+E_count = -69617.58895925 eV  (n_scf = 20, accepted)
ramp step   2: up U = 0.2500 eV  F+E_penalty+E_count = -69617.08322296 eV  (n_scf = 11, accepted)
ramp step   3: up U = 0.5000 eV  F+E_penalty+E_count = -69616.58485175 eV  (n_scf = 11, accepted)
ramp step   4: up U = 1.0000 eV  F+E_penalty+E_count = -69615.60938404 eV  (n_scf = 12, accepted)
ramp step   5: up U = 1.5000 eV  F+E_penalty+E_count = -69614.66117325 eV  (n_scf = 12, accepted)
ramp step   6: up U = 2.2500 eV  F+E_penalty+E_count = -69613.28765415 eV  (n_scf = 14, accepted)
ramp step   7: up U = 3.0000 eV  F+E_penalty+E_count = -69611.97018961 eV  (n_scf = 14, accepted)
ramp step   8: up U = 3.7400 eV  F+E_penalty+E_count = -69610.72298351 eV  (n_scf = 14, accepted)

The routes to the ground state at that U, polymorph S1264. Each is named for its start, which the run is free to leave. The fillings tried have the nominal charge's count of electrons, or one within an electron of it. Where none of them beat the state that the search began with, an element's lowest filling is that state's
route                          E (eV)        gap (eV)  moments (μB)
lowest of all                  -69611.10166  4.588     V -2.50,+2.50,-2.50,+2.50,-2.50,+2.50
each element's lowest filling  -69610.72298  4.085     V +2.51,+2.52,+2.52,+2.51,+2.51,+2.51
Our code's search              -69611.10166  4.588     V -2.50,+2.50,-2.50,+2.50,-2.50,+2.50
U-ramping                      -69610.72298  4.084     V +2.51,+2.52,+2.52,+2.51,+2.51,+2.51

Unlike fillings after relaxation of the cell and atoms in r²SCAN+U+D4, polymorph S1264. The spin orders are calculated on filling 1
state      atoms  volume (Å³ an atom)  space group  E (eV)        gap (eV)  moments (μB)
filling 1  30     26.272               P-1          -69613.36699  4.374     V +2.55,+2.56,+2.55,+2.55,+2.55,+2.55
filling 2  30     25.754               P-1          -69606.92218  3.753     V +0.83,+0.88,+0.83,+0.88,+0.83,+0.88

The same in HSE06+D4, polymorph S1264
state      E (eV)        gap (eV)  moments (μB)
filling 1  -69479.32038  3.297     V +2.52,+2.53,+2.52,+2.52,+2.52,+2.52
filling 2  -69474.63795  2.9       V +0.77,+0.94,+0.77,+0.94,+0.77,+0.94

The primitive cell to which the supercells and wavevectors below refer, and its spins, polymorph S1264
a =   8.6595  -0.0388   0.2848  (Å; length 8.664)
b =   1.1121   9.3928   0.2643  (Å; length 9.462)
c =   1.5250   1.9784   9.7830  (Å; length 10.097)
element  fractional position   moment (μB)
V        0.8289 0.8306 0.8375  +2.55
V        0.0002 0.0002 0.9997  +2.56
V        0.5002 0.5002 0.4998  +2.55
V        0.6646 0.6640 0.6698  +2.55
V        0.1714 0.1698 0.1620  +2.55
V        0.3358 0.3365 0.3297  +2.55

Collinear spin orders in r²SCAN+U, polymorph S1264: the lowest 14 of 21, each against parallel spins in its own supercell (rows of the matrix on the primitive cell)
supercell    spins         above parallel (meV a primitive cell)  gap (eV)
100/011/002  uuududdddudu  -271.289                               4.79
110/020/001  uuududdddudu  -271.281                               4.73
101/010/002  udududdududu  -270.586                               4.71
100/010/001  ududud        -270.546                               4.75
100/010/002  uuududdududu  -228.192                               4.65
101/011/002  uuudddddduuu  -225.561                               4.61
100/010/001  uuudud        -185.008                               4.55
100/010/001  uududu        -182.167                               4.54
100/010/001  udduuu        -180.073                               4.60
100/010/001  udddud        -179.355                               4.53
100/010/002  uuduudduuudd  -137.244                               4.55
100/010/002  uuduuddduddu  -137.003                               4.54
101/011/002  uuduuddduddu  -136.994                               4.56
101/011/002  uuduududdduu  -136.969                               4.52

The order that is called the lowest from here on, polymorph S1264
uuududdddudu in 100/011/002

Heisenberg fit, E = −Σ J s·s′ over pairs of unit spins within 7.0 Å, polymorph S1264: 21 orders, rms energy 180.902 meV, rms miss of an order that is left out 1.780 meV
pair  distance (Å)  pairs a cell  J (meV)  error (meV)
V–V   3.17–3.19     6             -22.586  0.091
V–V   6.34–6.35     5             -0.168   0.110
V–V   6.37–6.37     1             -0.038   0.347
V–V   6.88–6.90     2             0.055    0.234
V–V   6.91–6.91     2             0.075    0.196
V–V   6.94–6.95     5             -0.084   0.116
V–V   7.00–7.00     7             -0.003   0.101

Our DFT code, HSE06, polymorph S1264, the lowest order, run in supercell 100/011/002
Crystal: 60 atoms, lattice volume = 1576.294 Å³
Magnetization: 0.0000 μB (266.0000 up, 266.0000 down)
Absolute magnetization: 36.9615 μB (∫|ρ↑−ρ↓|, with the PAW one-centre terms)
E sigma→0 (E₀):  -138948.391818 eV

Our DFT code, HSE06, polymorph S1264, a rival (ududud in 100/010/001), run in supercell 100/011/002
Crystal: 60 atoms, lattice volume = 1576.294 Å³
Magnetization: 0.0000 μB (266.0000 up, 266.0000 down)
Absolute magnetization: 36.9685 μB (∫|ρ↑−ρ↓|, with the PAW one-centre terms)
E sigma→0 (E₀):  -138948.389357 eV

That rival above the lowest order, polymorph S1264. It is the closest among the orders that fit one supercell with the lowest, kept their moments before the hybrid and differ from it in the fitted pairs' alignments. The hybrid's difference is rounded to a hundredth of a meV
functional  meV a primitive cell
r²SCAN+U    0.742
HSE06       1.230
other orders that lie below that rival in r²SCAN+U and weren't run in HSE06: 2, the nearest within 0.008 meV of the lowest

Classical Monte Carlo on the fitted couplings, without anisotropy, polymorph S1264. The order parameter m is the root of the spins' share in their strongest wavevector, and the other columns are the largest cell's. χ is from the net moment's mean square with nothing subtracted, so in a cell with a net moment it grows with the cell
T (K)  m, 384 spins  m, 1296 spins  m, 3840 spins  C (k_B a spin)  χ (μB/T a spin)  net moment / saturation  wavevector
4.71   0.871         0.877          0.874          0.97            0.00289          0.001                    0.5 0.5 0
5.82   0.831         0.820          0.853          1.08            0.00264          0.002                    0.5 0.5 0
7.72   0.790         0.773          0.794          0.96            0.00296          0.002                    0.5 0.5 0
10     0.627         0.699          0.688          1.08            0.00284          0.002                    0.5 0.5 0
12.7   0.546         0.582          0.582          0.97            0.003            0.002                    0.5 0.5 0
16.8   0.431         0.330          0.292          1.03            0.00271          0.003                    0.5 0.5 0
20.8   0.407         0.302          0.203          0.97            0.00275          0.003                    0.4 0.5 0.125
27.6   0.378         0.265          0.158          1.05            0.00334          0.004                    0.4 0.625 0
36.6   0.350         0.222          0.134          1.20            0.00315          0.004                    0.5 0.25 0.25

Peaks in that Monte Carlo, polymorph S1264
spins  peak of m's variance (K)  maximum of smoothed C (K)  its height (k_B a spin)
384    12.31                     14.6                       1.11
1296   9.91                      15.7                       1.13
3840   14.86                     3.55                       1.17
peak of m's variance for 8 sets of couplings drawn from the fit's errors, each cooled through half as many temperatures, 384 spins (K): 23.0, 11.28, 12.79, 11.17, 7.1, 17.49, 12.46, 5.66
their standard deviation (K): 5.53
m at the lowest temperature (2 K), from the smallest cell to the largest: 0.941, 0.950, 0.951
the largest cell's strongest wavevector at the 24 temperatures below the peak: 0.5 0.5 0 at 24
its highest m there: 0.951

The lowest order after its own relaxation in r²SCAN+U+D4, polymorph S1264. A supercell has its own k-mesh, so this energy doesn't compare with the primitive cell's
state         atoms  volume (Å³ an atom)  space group  E (eV)         gap (eV)  moments (μB)
lowest order  60     26.013               P-1          -139227.33378  4.785     V |m| 2.53 to 2.54



Our DFT code, the lowest of the runs with spin–orbit coupling, polymorph S1264. Fully relativistic potentials give this energy a zero of its own.
r²SCAN+U gives a shell that isn't half full too little orbital moment, in an f shell by several times, so its orbital and total moments here are unreliable
Magnetization: |M| = 0.0000 μB,  M = (-0.0000, -0.0000, +0.0000) μB
E sigma→0 (E₀):  -139048.902116 eV
--- Hubbard shell moments (per corrected site; Tr N in electrons; μ in μ_B) ---
  shell 0 (V): Tr N=3.5456  μ_S=(+1.5408, -2.4190, +0.6425)  μ_L=(-0.0136, +0.0221, -0.0059)  μ=(+1.5271, -2.3969, +0.6367)
  shell 1 (V): Tr N=3.5382  μ_S=(+1.5417, -2.4205, +0.6429)  μ_L=(-0.0135, +0.0221, -0.0055)  μ=(+1.5283, -2.3984, +0.6374)
  shell 2 (V): Tr N=3.5498  μ_S=(+1.5400, -2.4178, +0.6422)  μ_L=(-0.0136, +0.0212, -0.0057)  μ=(+1.5264, -2.3965, +0.6365)
  shell 3 (V): Tr N=3.5428  μ_S=(-1.5406, +2.4188, -0.6425)  μ_L=(+0.0137, -0.0213, +0.0055)  μ=(-1.5269, +2.3975, -0.6370)
  shell 4 (V): Tr N=3.5456  μ_S=(+1.5408, -2.4190, +0.6425)  μ_L=(-0.0136, +0.0221, -0.0059)  μ=(+1.5271, -2.3969, +0.6367)
  (the other shells' lines are left out)

Our DFT code, high-frequency dielectric tensor by linear response in HSE06, polymorph S1264, and the hybrid's share of exact exchange
  3.019    0.085    0.055
  0.085    2.978    0.048
  0.055    0.048    2.951
3 / trace = 3 / 8.947 = 0.335
Our DFT code warned that the k-mesh looks too coarse for this response.

On the structure relaxed in r2SCAN+EpsX+D4, polymorph S1264 (60 atoms, P-1, 25.099 Å³ an atom). The gaps are between the points of a coarse k-mesh, and so are upper limits
method and order                E (eV)         gap (eV)  net moment (μB)  moments (μB)
r2SCAN+EpsX+D4, lowest order    -139207.35317  6.17      0.0              V |m| 2.50 to 2.50
r2SCAN+EpsX+D4, parallel spins  -139206.18606  5.344     36.0             V |m| 2.52 to 2.52
HSE06+D4, lowest order          -138960.55622  3.954     0.0              V |m| 2.44 to 2.44

The lowest order's own cell after that relaxation, and its moments over 0.3 μB, polymorph S1264
a =  -8.7207   0.1052  -0.1367  (Å; length 8.722)
b =  -0.3125   7.4334  -9.4179  (Å; length 12.002)
c =  -2.4103 -10.8510  -9.4962  (Å; length 14.620)
element  fractional position   moment (μB)
V        0.1697 0.4972 0.6662  +2.50
V        0.9998 0.0002 0.0000  +2.50
V        0.4998 0.5002 0.0000  +2.50
V        0.3353 0.4978 0.8329  -2.50
V        0.8300 0.5032 0.3338  +2.50
V        0.6643 0.5027 0.1671  -2.50
V        0.1697 0.9972 0.1662  -2.50
V        0.9998 0.5002 0.5000  -2.50
V        0.4998 0.0002 0.5000  -2.50
V        0.3353 0.9978 0.3329  +2.50
V        0.8300 0.0032 0.8338  -2.50
V        0.6643 0.0027 0.6672  +2.50

### Limits

An order is the lowest only among the collinear ones that were tried, and on the one state of the open shells that they started from. Any temperature is for classical spins with fitted couplings. For an open f shell that isn't half filled, those leave out the shell's large anisotropy, and the temperature is no prediction.

## Inelastic neutron scattering of polymorph S1264

The phonons here are calculated in the learned interatomic potential that was used for the structure search.

A neutron that creates a phonon loses that phonon's energy, so the scattering at each momentum transfer Q maps the spectrum. For one mode of angular frequency ω and eigenvector e, the strength is |Σ b·exp(−Q·U·Q/2)·(Q·e)/√m|²·(n + 1)·ħ/(2ω). Σ runs over the primitive cell's N atoms, b is the natural element's coherent scattering length in pymatgen's table, U the atom's mean square displacement, m its mass and n the mode's occupation. The dynamical matrix is taken at Q with the atoms' positions in its phases, so e already holds the phase factor through which the atoms interfere. S(Q, E) is the sum of the strengths in an energy bin, averaged over the directions of Q, and divided by N and by the bin's width. Modes under 0.1 THz are left out.

### Polymorph S1264

The phonons are the learned potential's, from a supercell of 210 atoms. In each of 40 shells of Q, 0.25 1/Å thick, 100 vectors were drawn at random. The table gives S(Q, E) in thousandths of fm² per meV and atom, averaged over ranges of Q in 1/Å. Empty rows are skipped. Below the optical modes the scattering comes from few of the vectors, and is the least sure. Warming fills the low modes, but its thermal factor also weakens every one-phonon line, so the warm spectrum can lie under the cold one at high energies.

| Energy (meV) | 20 K, Q 0 to 2 | 20 K, Q 2 to 4 | 20 K, Q 4 to 6 | 20 K, Q 6 to 8 | 20 K, Q 8 to 10 | 300 K, Q 2 to 10 |
| --- | --- | --- | --- | --- | --- | --- |
| 0.0 to 1.1 | 0.3 | 41.7 | 72.3 | 223.1 | 147.8 | 544.3 |
| 1.1 to 2.2 | 3.8 | 83.8 | 296.0 | 554.9 | 326.8 | 1021.0 |
| 2.2 to 3.3 | 11.8 | 169.5 | 457.6 | 732.6 | 931.4 | 1148.9 |
| 3.3 to 4.3 | 11.0 | 139.7 | 408.9 | 615.8 | 943.5 | 909.1 |
| 4.3 to 5.4 | 14.6 | 185.0 | 387.9 | 669.5 | 1028.2 | 919.5 |
| 5.4 to 6.5 | 14.6 | 138.6 | 344.5 | 568.8 | 803.0 | 668.6 |
| 6.5 to 7.6 | 17.5 | 126.4 | 301.8 | 552.9 | 772.4 | 562.2 |
| 7.6 to 8.7 | 14.3 | 121.1 | 312.6 | 491.8 | 689.2 | 481.3 |
| 8.7 to 9.8 | 16.0 | 110.3 | 304.6 | 524.9 | 699.6 | 437.7 |
| 9.8 to 10.9 | 13.0 | 79.0 | 225.5 | 369.1 | 539.7 | 292.1 |
| 10.9 to 11.9 | 9.1 | 68.4 | 193.1 | 354.5 | 448.3 | 239.2 |
| 11.9 to 13.0 | 11.4 | 67.2 | 185.4 | 302.6 | 407.5 | 204.8 |
| 13.0 to 14.1 | 10.3 | 66.6 | 173.4 | 303.8 | 459.9 | 194.2 |
| 14.1 to 15.2 | 9.2 | 60.2 | 142.9 | 240.2 | 329.2 | 146.6 |
| 15.2 to 16.3 | 4.0 | 28.7 | 76.2 | 132.2 | 181.4 | 76.1 |
| 16.3 to 17.4 | 5.2 | 25.7 | 64.2 | 152.0 | 193.7 | 74.4 |
| 17.4 to 18.5 | 8.5 | 47.0 | 119.8 | 189.6 | 305.0 | 111.3 |
| 18.5 to 19.6 | 18.9 | 104.8 | 251.5 | 457.8 | 712.7 | 240.1 |
| 19.6 to 20.6 | 19.3 | 92.9 | 249.8 | 456.7 | 629.4 | 225.0 |
| 20.6 to 21.7 | 2.9 | 27.7 | 54.4 | 118.7 | 107.0 | 53.9 |
| 21.7 to 22.8 | 4.8 | 46.3 | 112.3 | 188.8 | 273.4 | 93.7 |
| 22.8 to 23.9 | 3.8 | 33.5 | 78.6 | 132.5 | 218.7 | 68.3 |
| 23.9 to 25.0 | 4.0 | 27.3 | 71.5 | 134.0 | 183.0 | 60.0 |
| 25.0 to 26.1 | 3.7 | 24.4 | 70.2 | 108.8 | 172.8 | 54.5 |
| 26.1 to 27.2 | 2.7 | 25.2 | 55.4 | 115.2 | 151.2 | 50.5 |
| 27.2 to 28.2 | 6.3 | 46.0 | 109.6 | 186.6 | 274.1 | 88.8 |
| 28.2 to 29.3 | 4.1 | 34.7 | 76.9 | 159.5 | 243.0 | 72.4 |
| 29.3 to 30.4 | 3.6 | 18.2 | 50.7 | 84.2 | 116.6 | 38.7 |
| 30.4 to 31.5 | 3.2 | 13.8 | 38.8 | 61.3 | 101.8 | 29.7 |
| 31.5 to 32.6 | 6.3 | 32.3 | 78.3 | 144.6 | 235.0 | 65.1 |
| 32.6 to 33.7 | 4.4 | 28.6 | 61.1 | 111.3 | 158.7 | 49.8 |
| 33.7 to 34.8 | 2.0 | 14.9 | 37.2 | 66.2 | 90.7 | 28.3 |
| 34.8 to 35.8 | 1.6 | 11.4 | 37.1 | 54.9 | 83.6 | 25.1 |
| 35.8 to 36.9 | 1.4 | 9.7 | 30.8 | 45.8 | 73.7 | 21.0 |
| 36.9 to 38.0 | 1.7 | 10.3 | 32.0 | 55.1 | 83.3 | 23.6 |
| 38.0 to 39.1 | 3.5 | 22.7 | 57.4 | 98.0 | 149.5 | 42.7 |
| 39.1 to 40.2 | 2.0 | 13.3 | 28.9 | 60.0 | 79.9 | 24.0 |
| 40.2 to 41.3 | 0.8 | 5.3 | 13.7 | 24.3 | 32.7 | 10.1 |
| 41.3 to 42.4 | 0.2 | 0.9 | 2.7 | 4.9 | 3.7 | 1.7 |

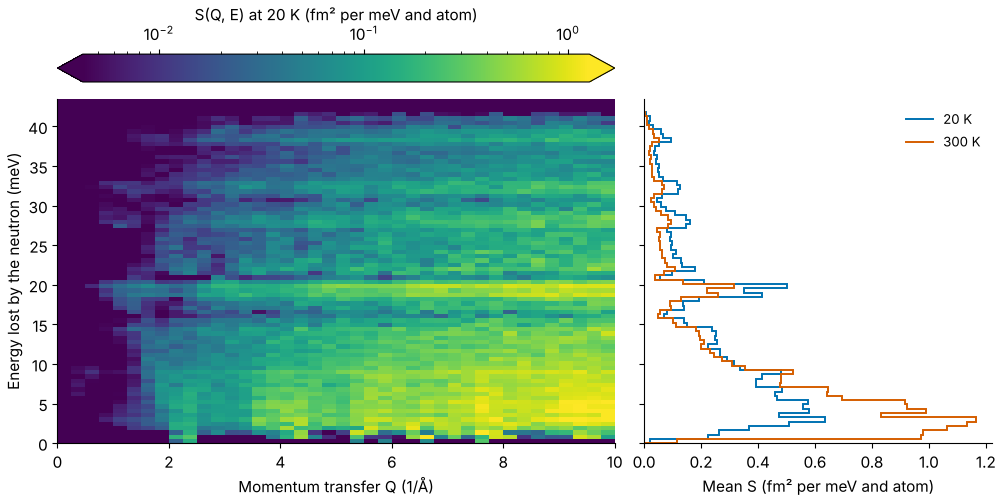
The coherent one-phonon scattering by a powder of S1264 at 20 K (left, on a logarithmic scale), and its mean over Q from 2 to 10 1/Å at two temperatures (right). The speckle comes from sampling 100 vectors in each shell of Q.

These are the peaks of the mean spectrum at 20 K. A peak is a bin, 0.54 meV wide, that stands over three combined standard errors above the dip between it and any higher one. The search starts after the first bin that lies wholly above 0.1 THz, and at most the ten highest are listed.

| Energy (meV) | THz | S (fm² per meV and atom) | Standard error of S over ten batches of directions |
| --- | --- | --- | --- |
| 3.0 | 0.72 | 0.6355 | ±0.0332 |
| 4.1 | 0.98 | 0.5790 | ±0.0269 |
| 9.0 | 2.17 | 0.4820 | ±0.0145 |
| 18.7 | 4.53 | 0.4131 | ±0.0150 |
| 19.8 | 4.79 | 0.5028 | ±0.0118 |
| 22.0 | 5.32 | 0.1772 | ±0.0127 |
| 28.0 | 6.76 | 0.1601 | ±0.0057 |
| 32.3 | 7.81 | 0.1270 | ±0.0041 |
| 38.3 | 9.26 | 0.0962 | ±0.0019 |

### Limits

As a test, six supercells were drawn from the harmonic phonons' own distribution of displacements, with zero-point motion. This is the rms force that the harmonic constants miss in them, as a share of the whole, at the first of 100, 300 and 600 K where it passes 40%. A large share need not shift an element's mean frequency much.

| T (K) | All atoms of S1264 | Cl | K | V | Rb | Tl |
| --- | --- | --- | --- | --- | --- | --- |
| 300 | 34% | 33% | 67% | 26% | 53% | 56% |
| 600 | 52% | 51% | 78% | 35% | 67% | 81% |

The bars cover the sampling alone. Incoherent scattering, absorption, scattering by several phonons and the modes' widths are left out, as is which Q and E an instrument can reach. In S1264 52% of the rms force at 600 K isn't harmonic, so its values at that temperature and above are rough. For K in S1264 67% of the rms force isn't harmonic at 300 K, so that element's motion is rough from there. No separate long-range electric term is added to the phonons, so the splitting of longitudinal from transverse optical modes is missing at Γ and rough near it. The potential has no spins, and magnetic scattering is left out.

## Powder patterns and thermal motion of polymorph S1264

DFT here is VASP in r²SCAN+rVV10.

The phonons here are calculated in the learned interatomic potential that was used for the structure search.

A powder pattern is how a laboratory would recognise the phase. The lines' places follow from the cell by Bragg's law, λ = 2d sin θ, and their strengths from the structure factor F = Σ f·exp(−2π² g·U·g)·exp(2πi g·r), summed over the atoms. Here g is the reciprocal vector of length 1/d, r an atom's place, U its tensor of mean square displacements, and f its scattering strength. For X-rays f starts at the atomic number and falls with sin θ/λ, and for neutrons it's a fixed length, which doesn't grow with the atomic number. Both come from standard tables for neutral, natural atoms. The wavelength is set to λ = 1.5406 Å (copper Kα₁) throughout.

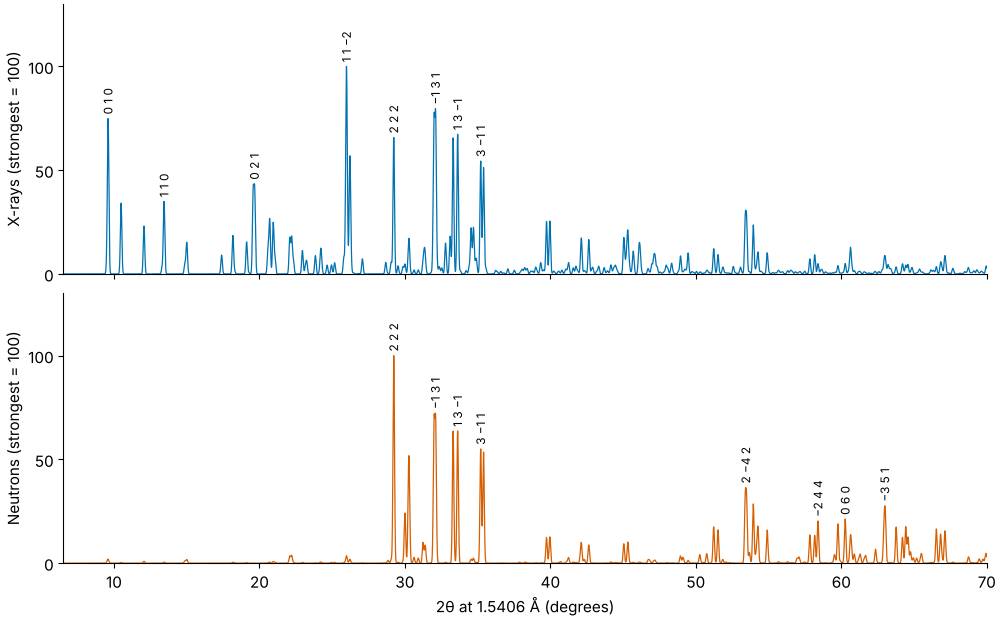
The calculated powder pattern of S1264, for X-rays (top) and neutrons (bottom). Lines are given a full width of 0.12°, and some strong peaks are labelled, in the conventional cell of S1264, by the reflection that adds the most at their top.

### Polymorph S1264

DFT's static cell, in P-1, has a = 8.568, b = 9.496 and c = 9.582 Å, with α = 77.2°, β = 81.6° and γ = 82.1°. No thermal expansion could be calculated for it, so that cell is used, and a warm sample's lines would shift.

#### Thermal motion

An atom of mass m has U = Σ E·e·e*/(m·ω²), averaged over the mesh's wave vectors and summed over the branches, where E is a mode's energy with its zero-point part and e the atom's part of its eigenvector. These come from the learned potential's harmonic phonons, on a mesh of 8×8×8. A finite mesh misses a little of the longest waves' motion. At 300 K the distinct sites have the following, in Å², with B = 8π²U for the mean.

| Element and Wyckoff letter | x | y | z | Least U | Middle | Greatest | Mean U | B |
| --- | --- | --- | --- | --- | --- | --- | --- | --- |
| Cl i | 0.2502 | 0.0861 | 0.4091 | 0.0152 | 0.0246 | 0.0326 | 0.0241 | 1.90 |
| Cl i | 0.0842 | 0.2483 | 0.9179 | 0.0149 | 0.0273 | 0.0396 | 0.0272 | 2.15 |
| Cl i | 0.9266 | 0.5966 | 0.7659 | 0.0149 | 0.0270 | 0.0376 | 0.0265 | 2.09 |
| Cl i | 0.0957 | 0.9243 | 0.7687 | 0.0161 | 0.0248 | 0.0347 | 0.0252 | 1.99 |
| Cl i | 0.2378 | 0.4052 | 0.5647 | 0.0151 | 0.0242 | 0.0362 | 0.0252 | 1.99 |
| Cl i | 0.4054 | 0.7335 | 0.5753 | 0.0152 | 0.0258 | 0.0354 | 0.0254 | 2.01 |
| Cl i | 0.5783 | 0.4176 | 0.7470 | 0.0148 | 0.0270 | 0.0337 | 0.0252 | 1.99 |
| Cl i | 0.2639 | 0.9353 | 0.0899 | 0.0151 | 0.0255 | 0.0332 | 0.0246 | 1.94 |
| Cl i | 0.4313 | 0.2654 | 0.0973 | 0.0155 | 0.0260 | 0.0379 | 0.0265 | 2.09 |
| K i | 0.2496 | 0.5780 | 0.9175 | 0.0297 | 0.0428 | 0.0830 | 0.0518 | 4.09 |
| V i | 0.8312 | 0.8311 | 0.8374 | 0.0157 | 0.0171 | 0.0206 | 0.0178 | 1.41 |
| V a | 0.0000 | 0.0000 | 0.0000 | 0.0156 | 0.0167 | 0.0203 | 0.0175 | 1.39 |
| V h | 0.5000 | 0.5000 | 0.5000 | 0.0158 | 0.0164 | 0.0203 | 0.0175 | 1.38 |
| V i | 0.6659 | 0.6650 | 0.6692 | 0.0157 | 0.0162 | 0.0198 | 0.0173 | 1.36 |
| Rb i | 0.0847 | 0.7567 | 0.4119 | 0.0228 | 0.0284 | 0.0567 | 0.0360 | 2.84 |
| Tl i | 0.4177 | 0.0865 | 0.7447 | 0.0322 | 0.0512 | 0.0814 | 0.0549 | 4.34 |

| T (K) | Mean U of Cl | Mean U of K | Mean U of V | Mean U of Rb | Mean U of Tl |
| --- | --- | --- | --- | --- | --- |
| 0 | 0.0039 | 0.0066 | 0.0024 | 0.0037 | 0.0031 |
| 100 | 0.0094 | 0.0182 | 0.0064 | 0.0124 | 0.0185 |
| 200 | 0.0173 | 0.0348 | 0.0119 | 0.0241 | 0.0367 |
| 300 | 0.0256 | 0.0518 | 0.0175 | 0.0360 | 0.0549 |
| 400 | 0.0339 | 0.0689 | 0.0232 | 0.0479 | 0.0732 |
| 600 | 0.0505 | 0.1031 | 0.0347 | 0.0717 | 0.1097 |
| 900 | 0.0757 | 0.1545 | 0.0519 | 0.1075 | 0.1646 |

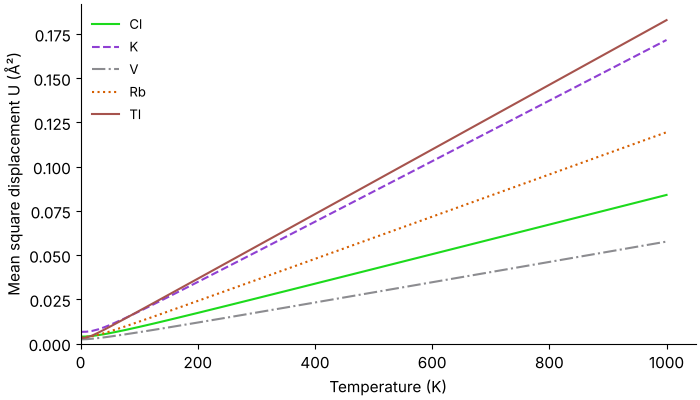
The harmonic mean square displacement along one direction in S1264, averaged over directions and over each element's atoms. What remains at 0 K is zero-point motion.

#### The strongest X-ray line, worked through

For 0 1 0, d = 9.2063 Å, so 2θ = 9.60° and sin θ/λ = 0.0543 per Å. Each element's sum is over its atoms in the calculated cell of 30, and holds their phases and thermal factors.

| Element | f (electrons) | Sum, real part | Imaginary part |
| --- | --- | --- | --- |
| Cl | 16.43 | −0.086 | 0.000 |
| K | 18.09 | −1.745 | 0.000 |
| V | 22.09 | −0.042 | 0.000 |
| Rb | 35.81 | 0.084 | 0.000 |
| Tl | 79.61 | 1.692 | 0.000 |

Adding f times each sum gives |F| = 103.8 electrons. The line's strength is |F|² times the number of equivalent reflections, 2, times the Lorentz and polarisation factor (1 + cos²2θ)/(sin²θ·cos θ) = 282.7. Neutrons have the same form without the factor 1 + cos²2θ.

#### Lines

From 2θ = 3.1° to 70°, 267 distinct reflections reach 1% of the strongest for X-rays or for neutrons. These are the 150 strongest. Reflections that overlap are listed apart.

| h k l | d (Å) | 2θ (°) | Equivalents | X-ray F (electrons) | X-ray strength (strongest = 100) | Neutron F (fm) | Neutron strength (strongest = 100) |
| --- | --- | --- | --- | --- | --- | --- | --- |
| 0 0 1 | 9.2769 | 9.53 | 2 | 30.3 | 8.7 | 4.7 | 0.6 |
| 0 1 0 | 9.2063 | 9.60 | 2 | 103.8 | 100.0 | 8.2 | 1.7 |
| 1 0 0 | 8.4260 | 10.49 | 2 | 77.8 | 47.0 | 3.8 | 0.3 |
| 0 1 1 | 7.3303 | 12.06 | 2 | 73.7 | 31.8 | 7.5 | 0.9 |
| 1 0 1 | 6.6467 | 13.31 | 2 | 29.5 | 4.2 | 0.7 | 0.0 |
| 1 1 0 | 6.5811 | 13.44 | 2 | 101.2 | 48.1 | 6.3 | 0.5 |
| 0 1 −1 | 5.9521 | 14.87 | 2 | 41.3 | 6.5 | 10.1 | 1.1 |
| 1 −1 0 | 5.9050 | 14.99 | 2 | 52.4 | 10.3 | 9.4 | 0.9 |
| 1 0 −1 | 5.8952 | 15.02 | 2 | 54.5 | 11.1 | 9.2 | 0.9 |
| −1 1 1 | 5.0925 | 17.40 | 2 | 67.2 | 12.5 | 2.5 | 0.0 |
| 1 −1 1 | 4.8774 | 18.17 | 2 | 100.1 | 25.4 | 7.7 | 0.4 |
| 0 0 2 | 4.6384 | 19.12 | 2 | 96.5 | 21.3 | 6.4 | 0.3 |
| 0 1 2 | 4.5332 | 19.57 | 2 | 154.4 | 51.9 | 1.4 | 0.0 |
| 0 2 1 | 4.5084 | 19.68 | 2 | 155.8 | 52.3 | 1.4 | 0.0 |
| 1 1 2 | 4.3108 | 20.59 | 2 | 92.2 | 16.7 | 6.0 | 0.2 |
| 1 0 2 | 4.2865 | 20.71 | 2 | 134.0 | 34.8 | 9.8 | 0.5 |
| 1 2 0 | 4.2375 | 20.95 | 2 | 133.6 | 33.8 | 11.9 | 0.8 |
| 2 0 0 | 4.2130 | 21.07 | 2 | 75.0 | 10.5 | 9.2 | 0.5 |
| 2 0 1 | 4.0219 | 22.08 | 2 | 117.7 | 23.5 | 26.2 | 3.4 |
| 2 1 0 | 3.9984 | 22.21 | 2 | 119.4 | 23.9 | 27.5 | 3.7 |
| 2 1 1 | 3.9771 | 22.34 | 2 | 73.0 | 8.8 | 8.2 | 0.3 |
| 1 0 −2 | 3.8719 | 22.95 | 2 | 96.0 | 14.4 | 6.6 | 0.2 |
| 0 1 −2 | 3.8378 | 23.16 | 2 | 54.3 | 4.5 | 1.6 | 0.0 |
| 0 2 −1 | 3.8228 | 23.25 | 2 | 72.8 | 8.1 | 1.1 | 0.0 |
| −1 2 1 | 3.7282 | 23.85 | 2 | 89.5 | 11.6 | 5.6 | 0.1 |
| 2 0 −1 | 3.6736 | 24.21 | 2 | 93.9 | 12.3 | 9.9 | 0.4 |
| 0 2 2 | 3.6651 | 24.26 | 2 | 70.1 | 6.8 | 6.5 | 0.2 |
| 1 2 2 | 3.6085 | 24.65 | 2 | 66.0 | 5.9 | 3.5 | 0.0 |
| 1 −1 2 | 3.5661 | 24.95 | 2 | 67.6 | 6.0 | 9.9 | 0.4 |
| 1 2 −1 | 3.5357 | 25.17 | 2 | 76.2 | 7.5 | 10.5 | 0.4 |
| 2 −1 1 | 3.4500 | 25.80 | 2 | 94.1 | 10.8 | 7.3 | 0.2 |
| 1 −2 1 | 3.4292 | 25.96 | 2 | 251.1 | 76.1 | 22.9 | 1.9 |
| 1 1 −2 | 3.4235 | 26.01 | 2 | 250.0 | 75.2 | 22.8 | 1.9 |
| −2 1 1 | 3.3966 | 26.22 | 2 | 251.3 | 74.7 | 22.7 | 1.8 |
| 2 1 2 | 3.3877 | 26.29 | 2 | 87.3 | 9.0 | 6.4 | 0.1 |
| 2 2 0 | 3.2906 | 27.08 | 2 | 95.3 | 10.0 | 6.3 | 0.1 |
| 0 3 1 | 3.1101 | 28.68 | 2 | 88.4 | 7.6 | 6.4 | 0.1 |
| 1 3 1 | 3.0713 | 29.05 | 2 | 88.3 | 7.4 | 10.2 | 0.3 |
| 2 2 2 | 3.0525 | 29.23 | 2 | 310.6 | 90.5 | 186.8 | 100.0 |
| 1 0 3 | 3.0226 | 29.53 | 2 | 76.3 | 5.4 | 12.6 | 0.4 |
| 1 3 0 | 2.9896 | 29.86 | 2 | 72.1 | 4.7 | 13.4 | 0.5 |
| 0 2 −2 | 2.9761 | 30.00 | 2 | 85.6 | 6.5 | 94.1 | 24.2 |
| 2 −2 0 | 2.9525 | 30.25 | 2 | 121.4 | 12.9 | 104.3 | 29.2 |
| 2 0 −2 | 2.9476 | 30.30 | 2 | 126.7 | 14.0 | 105.2 | 29.7 |
| 2 −1 2 | 2.9167 | 30.63 | 2 | 55.6 | 2.6 | 32.6 | 2.8 |
| 1 2 3 | 2.8605 | 31.24 | 2 | 93.4 | 7.1 | 62.4 | 9.8 |
| −2 2 1 | 2.8530 | 31.33 | 2 | 88.5 | 6.3 | 8.2 | 0.2 |
| 0 2 3 | 2.8522 | 31.34 | 2 | 78.1 | 4.9 | 5.7 | 0.1 |
| 1 3 2 | 2.8469 | 31.40 | 2 | 101.6 | 8.3 | 57.7 | 8.3 |
| 1 2 −2 | 2.8001 | 31.94 | 2 | 84.7 | 5.6 | 11.3 | 0.3 |
| 3 1 1 | 2.7975 | 31.97 | 2 | 63.5 | 3.1 | 3.0 | 0.0 |
| −1 1 3 | 2.7946 | 32.00 | 2 | 341.0 | 89.9 | 163.1 | 64.3 |
| 1 −3 0 | 2.7879 | 32.08 | 2 | 61.0 | 2.9 | 4.8 | 0.1 |
| −1 3 1 | 2.7850 | 32.11 | 2 | 347.6 | 92.7 | 164.2 | 64.8 |
| 3 0 1 | 2.7823 | 32.15 | 2 | 87.5 | 5.9 | 6.8 | 0.1 |
| 2 1 −2 | 2.7637 | 32.37 | 2 | 71.4 | 3.8 | 2.5 | 0.0 |
| 0 3 −1 | 2.7500 | 32.53 | 2 | 72.8 | 4.0 | 0.5 | 0.0 |
| 2 1 3 | 2.7289 | 32.79 | 2 | 167.2 | 20.5 | 13.4 | 0.4 |
| 2 3 1 | 2.7035 | 33.11 | 2 | 186.8 | 25.0 | 2.4 | 0.0 |
| 1 −1 3 | 2.6873 | 33.31 | 2 | 357.0 | 90.3 | 168.3 | 63.6 |
| 1 3 −1 | 2.6631 | 33.63 | 2 | 365.5 | 92.7 | 169.9 | 63.7 |
| 3 0 −1 | 2.6029 | 34.43 | 2 | 83.9 | 4.6 | 6.3 | 0.1 |
| 3 1 2 | 2.5939 | 34.55 | 2 | 214.8 | 30.2 | 30.2 | 1.9 |
| 3 2 1 | 2.5821 | 34.71 | 2 | 215.5 | 30.1 | 33.1 | 2.3 |
| 2 3 2 | 2.5725 | 34.85 | 2 | 86.3 | 4.8 | 9.2 | 0.2 |
| 1 −3 1 | 2.5681 | 34.91 | 2 | 79.8 | 4.1 | 8.0 | 0.1 |
| −1 2 3 | 2.5666 | 34.93 | 2 | 75.9 | 3.7 | 7.8 | 0.1 |
| 3 −1 1 | 2.5468 | 35.21 | 2 | 340.3 | 72.7 | 164.5 | 54.8 |
| 3 1 −1 | 2.5334 | 35.40 | 2 | 337.1 | 70.5 | 163.3 | 53.5 |
| 3 2 0 | 2.5223 | 35.56 | 2 | 78.6 | 3.8 | 4.7 | 0.0 |
| 2 2 −2 | 2.4229 | 37.07 | 2 | 77.7 | 3.4 | 6.5 | 0.1 |
| 0 2 −3 | 2.3530 | 38.22 | 2 | 76.2 | 3.0 | 3.1 | 0.0 |
| −2 1 3 | 2.3421 | 38.40 | 2 | 80.5 | 3.4 | 10.8 | 0.2 |
| 1 0 4 | 2.3080 | 38.99 | 2 | 77.2 | 3.0 | 10.4 | 0.2 |
| 3 −2 0 | 2.2898 | 39.32 | 2 | 76.3 | 2.9 | 6.1 | 0.1 |
| 0 2 4 | 2.2666 | 39.74 | 2 | 268.6 | 34.7 | 86.9 | 12.3 |
| 0 4 2 | 2.2542 | 39.96 | 2 | 272.0 | 35.1 | 88.6 | 12.6 |
| −2 2 3 | 2.1881 | 41.22 | 2 | 82.2 | 3.0 | 30.2 | 1.4 |
| −2 3 2 | 2.1863 | 41.26 | 2 | 80.7 | 2.9 | 31.1 | 1.5 |
| 1 0 −4 | 2.1704 | 41.58 | 2 | 96.9 | 4.1 | 19.6 | 0.6 |
| 1 −4 0 | 2.1615 | 41.76 | 2 | 107.8 | 5.0 | 15.5 | 0.4 |
| 2 0 4 | 2.1432 | 42.13 | 2 | 235.3 | 23.4 | 79.5 | 9.3 |
| 2 4 0 | 2.1188 | 42.64 | 2 | 235.5 | 22.8 | 78.2 | 8.8 |
| 2 −2 3 | 2.0864 | 43.33 | 2 | 98.0 | 3.8 | 7.0 | 0.1 |
| 2 3 −2 | 2.0701 | 43.69 | 2 | 103.3 | 4.2 | 5.4 | 0.0 |
| 3 −2 2 | 2.0497 | 44.15 | 2 | 102.0 | 4.0 | 18.7 | 0.5 |
| 3 2 −2 | 2.0357 | 44.47 | 2 | 114.9 | 4.9 | 13.5 | 0.2 |
| 4 0 2 | 2.0110 | 45.05 | 2 | 254.0 | 23.4 | 84.7 | 9.4 |
| 4 −1 0 | 2.0067 | 45.15 | 2 | 118.0 | 5.0 | 2.0 | 0.0 |
| 4 0 −1 | 2.0030 | 45.24 | 2 | 121.9 | 5.3 | 2.7 | 0.0 |
| 2 3 4 | 2.0023 | 45.25 | 2 | 120.8 | 5.2 | 15.2 | 0.3 |
| 4 2 0 | 1.9992 | 45.32 | 2 | 265.1 | 25.2 | 88.0 | 10.0 |
| 2 4 3 | 1.9951 | 45.42 | 2 | 126.3 | 5.7 | 16.8 | 0.4 |
| 0 3 −3 | 1.9840 | 45.69 | 2 | 198.2 | 13.8 | 15.8 | 0.3 |
| 3 −3 0 | 1.9683 | 46.08 | 2 | 201.1 | 14.0 | 15.7 | 0.3 |
| 3 0 −3 | 1.9651 | 46.16 | 2 | 197.9 | 13.5 | 16.0 | 0.3 |
| 3 2 4 | 1.9324 | 46.99 | 2 | 110.2 | 4.0 | 9.6 | 0.1 |
| −1 3 4 | 1.9275 | 47.11 | 2 | 168.7 | 9.3 | 29.1 | 1.0 |
| −1 4 3 | 1.9240 | 47.20 | 2 | 175.5 | 10.1 | 31.0 | 1.2 |
| 3 4 2 | 1.9188 | 47.34 | 2 | 110.7 | 4.0 | 4.5 | 0.0 |
| 0 1 5 | 1.8957 | 47.95 | 2 | 131.4 | 5.4 | 4.0 | 0.0 |
| 0 5 1 | 1.8813 | 48.34 | 2 | 131.7 | 5.4 | 1.6 | 0.0 |
| 1 0 5 | 1.8594 | 48.95 | 2 | 187.1 | 10.5 | 33.9 | 1.3 |
| 1 5 0 | 1.8409 | 49.47 | 2 | 194.8 | 11.1 | 33.7 | 1.3 |
| 2 2 5 | 1.8135 | 50.27 | 2 | 54.3 | 0.8 | 59.6 | 3.8 |
| 2 5 2 | 1.7976 | 50.75 | 2 | 57.1 | 0.9 | 64.5 | 4.4 |
| 1 3 5 | 1.7820 | 51.22 | 2 | 211.7 | 12.2 | 123.9 | 16.1 |
| 3 −1 4 | 1.7810 | 51.25 | 2 | 109.7 | 3.3 | 38.5 | 1.5 |
| 1 5 3 | 1.7724 | 51.52 | 2 | 219.0 | 12.8 | 124.0 | 16.0 |
| 3 4 −1 | 1.7621 | 51.84 | 2 | 116.8 | 3.6 | 41.3 | 1.8 |
| 4 −1 3 | 1.7394 | 52.57 | 2 | 131.4 | 4.4 | 2.7 | 0.0 |
| 4 3 −1 | 1.7243 | 53.07 | 2 | 120.0 | 3.6 | 6.1 | 0.0 |
| 2 −4 2 | 1.7146 | 53.39 | 2 | 367.9 | 33.4 | 171.6 | 28.9 |
| 2 2 −4 | 1.7117 | 53.49 | 2 | 362.9 | 32.4 | 170.2 | 28.3 |
| 4 1 4 | 1.7061 | 53.68 | 2 | 80.7 | 1.6 | 72.6 | 5.1 |
| −4 2 2 | 1.6983 | 53.95 | 2 | 367.2 | 32.5 | 171.9 | 28.5 |
| 4 4 1 | 1.6915 | 54.18 | 2 | 80.0 | 1.5 | 66.8 | 4.3 |
| 3 1 5 | 1.6889 | 54.27 | 2 | 218.8 | 11.4 | 125.5 | 15.0 |
| 3 5 1 | 1.6709 | 54.90 | 2 | 237.4 | 13.1 | 130.2 | 15.9 |
| 5 1 3 | 1.5930 | 57.84 | 2 | 216.2 | 9.6 | 125.6 | 13.6 |
| 5 3 1 | 1.5846 | 58.17 | 2 | 217.6 | 9.6 | 124.2 | 13.2 |
| −2 4 4 | 1.5791 | 58.39 | 2 | 167.7 | 5.7 | 153.9 | 20.2 |
| 2 1 6 | 1.5520 | 59.52 | 2 | 5.9 | 0.0 | 63.9 | 3.4 |
| 0 0 6 | 1.5461 | 59.76 | 2 | 159.1 | 4.8 | 151.4 | 18.8 |
| 0 6 0 | 1.5344 | 60.27 | 2 | 177.2 | 5.9 | 155.1 | 19.5 |
| 4 4 4 | 1.5262 | 60.62 | 2 | 276.4 | 14.2 | 118.3 | 11.2 |
| 3 4 5 | 1.5245 | 60.70 | 2 | 107.2 | 2.1 | 83.6 | 5.6 |
| 3 5 4 | 1.5202 | 60.89 | 2 | 96.2 | 1.7 | 73.7 | 4.3 |
| 0 3 6 | 1.5111 | 61.30 | 2 | 75.2 | 1.0 | 71.8 | 4.1 |
| 0 6 3 | 1.5028 | 61.67 | 2 | 69.6 | 0.9 | 67.0 | 3.5 |
| 0 4 −4 | 1.4880 | 62.35 | 2 | 84.3 | 1.2 | 92.9 | 6.6 |
| 4 −4 0 | 1.4762 | 62.91 | 2 | 46.8 | 0.4 | 78.7 | 4.7 |
| −3 1 5 | 1.4753 | 62.95 | 2 | 211.9 | 7.7 | 139.6 | 14.8 |
| 4 0 −4 | 1.4738 | 63.02 | 2 | 38.4 | 0.3 | 75.9 | 4.4 |
| −3 5 1 | 1.4737 | 63.03 | 2 | 217.5 | 8.0 | 141.2 | 15.1 |
| 2 5 5 | 1.4697 | 63.22 | 2 | 161.3 | 4.4 | 16.4 | 0.2 |
| 4 −2 4 | 1.4584 | 63.77 | 2 | 167.0 | 4.6 | 152.6 | 17.4 |
| 1 −3 5 | 1.4495 | 64.20 | 2 | 185.6 | 5.6 | 129.6 | 12.4 |
| 4 4 −2 | 1.4450 | 64.43 | 2 | 180.5 | 5.3 | 153.7 | 17.4 |
| 1 5 −3 | 1.4419 | 64.58 | 2 | 191.3 | 5.9 | 130.1 | 12.4 |
| 3 −2 5 | 1.4385 | 64.75 | 2 | 37.4 | 0.2 | 64.0 | 3.0 |
| 2 6 4 | 1.4235 | 65.52 | 2 | 36.3 | 0.2 | 62.7 | 2.8 |
| 6 0 0 | 1.4043 | 66.53 | 2 | 178.9 | 4.8 | 153.2 | 16.5 |
| 5 −3 1 | 1.3990 | 66.82 | 2 | 212.5 | 6.8 | 138.4 | 13.4 |
| −2 2 6 | 1.3973 | 66.91 | 2 | 148.0 | 3.3 | 61.4 | 2.6 |
| 5 −2 3 | 1.3939 | 67.09 | 2 | 145.0 | 3.1 | 27.2 | 0.5 |
| 5 1 −3 | 1.3935 | 67.12 | 2 | 218.1 | 7.1 | 139.0 | 13.4 |
| −2 6 2 | 1.3925 | 67.17 | 2 | 156.6 | 3.6 | 62.7 | 2.7 |
| 5 3 −2 | 1.3835 | 67.66 | 2 | 153.2 | 3.4 | 26.2 | 0.5 |
| 2 −2 6 | 1.3437 | 69.96 | 2 | 179.5 | 4.4 | 74.4 | 3.6 |

### Limits

As a test, six supercells were drawn from the harmonic phonons' own distribution of displacements, with zero-point motion. This is the rms force that the harmonic constants miss in them, as a share of the whole, at the first of 100, 300 and 600 K where it passes 40%. A large share need not shift an element's mean frequency much.

| T (K) | All atoms of S1264 | Cl | K | V | Rb | Tl |
| --- | --- | --- | --- | --- | --- | --- |
| 300 | 34% | 33% | 67% | 26% | 53% | 56% |
| 600 | 52% | 51% | 78% | 35% | 67% | 81% |

Texture, absorption, anomalous scattering and diffuse scattering are left out. No thermal expansion could be calculated for S1264, so its cell is the static one, and a warm sample's lines would shift. The neutron pattern is the nuclei's alone, with no magnetic lines. In S1264 52% of the rms force at 600 K isn't harmonic, so its values at that temperature and above are rough. For K in S1264 67% of the rms force isn't harmonic at 300 K, so that element's motion is rough from there. No separate long-range electric term is added to the phonons, so the splitting of longitudinal from transverse optical modes is missing at Γ and rough near it.

## Local structure and the atoms' vibrations of polymorph S1264

The phonons here are calculated in the learned interatomic potential that was used for the structure search.

Total scattering and X-ray absorption fine structure see distances between atoms, blurred by vibration. Neighbours tend to move together, so the blur is less than their separate motions would give. For two atoms joined by the unit vector d, the mean square relative displacement is σ² = d·U₁·d + d·U₂·d − 2⟨(d·u₁)(d·u₂)⟩, where U is an atom's own mean square displacement and the last term is summed over all the phonons with their phases.

### Polymorph S1264

The phonons are the learned potential's, from a supercell of 210 atoms and a mesh of 8×8×8 wave vectors. Distances are those of its static structure, with no thermal expansion.

#### Near contacts

Each row is a set of contacts that symmetry makes equal, in the first shell of its two elements. Two elements are listed if their shortest distance is within 1.25 times the larger of their nearest-neighbour distances. A shell ends at the widest gap in their distances that begins within 1.35 times the shortest. σ² is in Å². The last column is the share of the two atoms' separate motion at 300 K that their moving together removes.

| Pair | Length (Å) | In the primitive cell | σ² at 20 K | σ² at 100 K | σ² at 200 K | σ² at 300 K | σ² at 450 K | σ² at 600 K | Correlation |
| --- | --- | --- | --- | --- | --- | --- | --- | --- | --- |
| K–Cl | 3.227 | 2 | 0.0075 | 0.0129 | 0.0228 | 0.0334 | 0.0495 | 0.0657 | 42% |
| K–Cl | 3.335 | 2 | 0.0091 | 0.0184 | 0.0339 | 0.0500 | 0.0744 | 0.0989 | 25% |
| K–Cl | 3.340 | 2 | 0.0093 | 0.0192 | 0.0354 | 0.0523 | 0.0778 | 0.1034 | 27% |
| K–Cl | 3.387 | 2 | 0.0108 | 0.0220 | 0.0409 | 0.0604 | 0.0901 | 0.1198 | 30% |
| K–Cl | 3.388 | 2 | 0.0110 | 0.0232 | 0.0433 | 0.0640 | 0.0954 | 0.1270 | 26% |
| K–Cl | 3.420 | 2 | 0.0109 | 0.0223 | 0.0415 | 0.0613 | 0.0914 | 0.1215 | 22% |
| K–Cl | 3.425 | 2 | 0.0113 | 0.0241 | 0.0451 | 0.0667 | 0.0995 | 0.1324 | 21% |
| K–Cl | 3.465 | 2 | 0.0118 | 0.0255 | 0.0478 | 0.0708 | 0.1056 | 0.1405 | 12% |
| K–Cl | 3.490 | 2 | 0.0126 | 0.0289 | 0.0547 | 0.0812 | 0.1212 | 0.1613 | 11% |
| K–Cl | 3.957 | 2 | 0.0128 | 0.0331 | 0.0632 | 0.0939 | 0.1403 | 0.1868 | 3% |
| K–Cl | 3.961 | 2 | 0.0125 | 0.0317 | 0.0603 | 0.0896 | 0.1338 | 0.1782 | 4% |
| K–Cl | 3.996 | 2 | 0.0129 | 0.0333 | 0.0635 | 0.0944 | 0.1410 | 0.1878 | 10% |
| V–Cl | 2.459 | 2 | 0.0030 | 0.0032 | 0.0042 | 0.0055 | 0.0077 | 0.0101 | 84% |
| V–Cl | 2.462 | 2 | 0.0030 | 0.0032 | 0.0042 | 0.0056 | 0.0079 | 0.0103 | 84% |
| V–Cl | 2.463 | 2 | 0.0030 | 0.0032 | 0.0042 | 0.0056 | 0.0078 | 0.0102 | 84% |
| V–Cl | 2.463 | 2 | 0.0030 | 0.0032 | 0.0043 | 0.0057 | 0.0080 | 0.0104 | 85% |
| V–Cl | 2.464 | 2 | 0.0030 | 0.0032 | 0.0043 | 0.0056 | 0.0080 | 0.0104 | 84% |
| V–Cl | 2.464 | 2 | 0.0030 | 0.0033 | 0.0043 | 0.0057 | 0.0080 | 0.0105 | 85% |
| V–Cl | 2.466 | 2 | 0.0030 | 0.0033 | 0.0043 | 0.0057 | 0.0081 | 0.0105 | 85% |
| V–Cl | 2.467 | 2 | 0.0031 | 0.0033 | 0.0043 | 0.0058 | 0.0082 | 0.0106 | 84% |
| V–Cl | 2.469 | 2 | 0.0031 | 0.0033 | 0.0044 | 0.0058 | 0.0082 | 0.0107 | 84% |
| V–Cl | 2.469 | 2 | 0.0031 | 0.0033 | 0.0044 | 0.0058 | 0.0082 | 0.0107 | 84% |
| V–Cl | 2.470 | 2 | 0.0031 | 0.0033 | 0.0043 | 0.0058 | 0.0082 | 0.0106 | 84% |
| V–Cl | 2.471 | 2 | 0.0031 | 0.0033 | 0.0044 | 0.0058 | 0.0082 | 0.0106 | 84% |
| V–Cl | 2.475 | 2 | 0.0031 | 0.0033 | 0.0044 | 0.0059 | 0.0084 | 0.0109 | 85% |
| V–Cl | 2.476 | 2 | 0.0031 | 0.0034 | 0.0045 | 0.0060 | 0.0085 | 0.0111 | 84% |
| V–Cl | 2.477 | 2 | 0.0031 | 0.0034 | 0.0045 | 0.0061 | 0.0086 | 0.0112 | 83% |
| V–Cl | 2.478 | 2 | 0.0031 | 0.0034 | 0.0045 | 0.0060 | 0.0085 | 0.0111 | 84% |
| V–Cl | 2.478 | 2 | 0.0031 | 0.0034 | 0.0045 | 0.0060 | 0.0085 | 0.0111 | 85% |
| V–Cl | 2.479 | 2 | 0.0031 | 0.0034 | 0.0045 | 0.0061 | 0.0086 | 0.0112 | 85% |
| Rb–Cl | 3.254 | 2 | 0.0050 | 0.0085 | 0.0149 | 0.0217 | 0.0320 | 0.0425 | 52% |
| Rb–Cl | 3.380 | 2 | 0.0062 | 0.0127 | 0.0232 | 0.0342 | 0.0508 | 0.0675 | 38% |
| Rb–Cl | 3.389 | 2 | 0.0061 | 0.0126 | 0.0230 | 0.0338 | 0.0503 | 0.0668 | 37% |
| Rb–Cl | 3.425 | 2 | 0.0075 | 0.0150 | 0.0277 | 0.0409 | 0.0609 | 0.0810 | 39% |
| Rb–Cl | 3.453 | 2 | 0.0078 | 0.0157 | 0.0291 | 0.0430 | 0.0641 | 0.0852 | 34% |
| Rb–Cl | 3.456 | 2 | 0.0078 | 0.0161 | 0.0299 | 0.0442 | 0.0659 | 0.0876 | 34% |
| Rb–Cl | 3.480 | 2 | 0.0079 | 0.0167 | 0.0310 | 0.0459 | 0.0683 | 0.0909 | 33% |
| Rb–Cl | 3.493 | 2 | 0.0080 | 0.0164 | 0.0305 | 0.0451 | 0.0672 | 0.0894 | 29% |
| Rb–Cl | 3.565 | 2 | 0.0091 | 0.0212 | 0.0401 | 0.0595 | 0.0888 | 0.1182 | 20% |
| Rb–Cl | 3.851 | 2 | 0.0088 | 0.0236 | 0.0450 | 0.0668 | 0.0998 | 0.1328 | 7% |
| Rb–Cl | 3.882 | 2 | 0.0087 | 0.0227 | 0.0433 | 0.0643 | 0.0960 | 0.1278 | 10% |
| Rb–Cl | 4.053 | 2 | 0.0091 | 0.0246 | 0.0470 | 0.0698 | 0.1043 | 0.1389 | 11% |
| Tl–Cl | 3.252 | 2 | 0.0054 | 0.0126 | 0.0235 | 0.0347 | 0.0517 | 0.0688 | 39% |
| Tl–Cl | 3.376 | 2 | 0.0067 | 0.0187 | 0.0356 | 0.0529 | 0.0789 | 0.1051 | 25% |
| Tl–Cl | 3.377 | 2 | 0.0069 | 0.0196 | 0.0373 | 0.0555 | 0.0829 | 0.1103 | 23% |
| Tl–Cl | 3.412 | 2 | 0.0084 | 0.0226 | 0.0432 | 0.0643 | 0.0960 | 0.1279 | 23% |
| Tl–Cl | 3.435 | 2 | 0.0091 | 0.0253 | 0.0487 | 0.0724 | 0.1083 | 0.1442 | 21% |
| Tl–Cl | 3.438 | 2 | 0.0089 | 0.0252 | 0.0485 | 0.0722 | 0.1079 | 0.1438 | 20% |
| Tl–Cl | 3.448 | 2 | 0.0093 | 0.0263 | 0.0508 | 0.0756 | 0.1131 | 0.1506 | 19% |
| Tl–Cl | 3.452 | 2 | 0.0096 | 0.0275 | 0.0531 | 0.0790 | 0.1182 | 0.1574 | 12% |
| Tl–Cl | 3.504 | 2 | 0.0102 | 0.0304 | 0.0589 | 0.0878 | 0.1313 | 0.1749 | 2% |
| Tl–Cl | 3.858 | 2 | 0.0091 | 0.0299 | 0.0579 | 0.0864 | 0.1292 | 0.1721 | 6% |
| Tl–Cl | 3.886 | 2 | 0.0094 | 0.0312 | 0.0606 | 0.0904 | 0.1352 | 0.1801 | 5% |
| Tl–Cl | 4.074 | 2 | 0.0096 | 0.0328 | 0.0638 | 0.0952 | 0.1424 | 0.1897 | 8% |
| V–V | 3.017 | 2 | 0.0033 | 0.0043 | 0.0066 | 0.0093 | 0.0136 | 0.0179 | 76% |
| V–V | 3.018 | 2 | 0.0033 | 0.0044 | 0.0068 | 0.0096 | 0.0140 | 0.0185 | 76% |
| V–V | 3.033 | 2 | 0.0034 | 0.0045 | 0.0070 | 0.0099 | 0.0145 | 0.0191 | 75% |

Where a shell is narrow, a measurement sees its thermal σ² and the static variance of its lengths added together. By kind, and split at any gap of over 0.2 Å, these are:

| Pair | Contacts in the primitive cell | Mean length (Å) | Static variance (Å²) | Thermal σ² at 20 K (Å²) | At 300 K | Range of lengths (Å) | Range of σ² at 300 K |
| --- | --- | --- | --- | --- | --- | --- | --- |
| K–Cl from 3.23 Å | 18 | 3.386 | 0.0055 | 0.0105 | 0.0600 | 3.227 to 3.490 | 0.0334 to 0.0812 |
| K–Cl from 3.96 Å | 6 | 3.971 | 0.0003 | 0.0127 | 0.0927 | 3.957 to 3.996 | 0.0896 to 0.0944 |
| V–Cl | 36 | 2.469 | 0.0000 | 0.0031 | 0.0058 | 2.459 to 2.479 | 0.0055 to 0.0061 |
| Rb–Cl from 3.25 Å | 18 | 3.433 | 0.0068 | 0.0073 | 0.0409 | 3.254 to 3.565 | 0.0217 to 0.0595 |
| Rb–Cl from 3.85 Å | 6 | 3.929 | 0.0079 | 0.0089 | 0.0670 | 3.851 to 4.053 | 0.0643 to 0.0698 |
| Tl–Cl from 3.25 Å | 18 | 3.410 | 0.0045 | 0.0083 | 0.0661 | 3.252 to 3.504 | 0.0347 to 0.0878 |
| Tl–Cl from 3.86 Å | 6 | 3.939 | 0.0092 | 0.0094 | 0.0907 | 3.858 to 4.074 | 0.0864 to 0.0952 |
| V–V | 6 | 3.023 | 0.0001 | 0.0033 | 0.0096 | 3.017 to 3.033 | 0.0093 to 0.0099 |

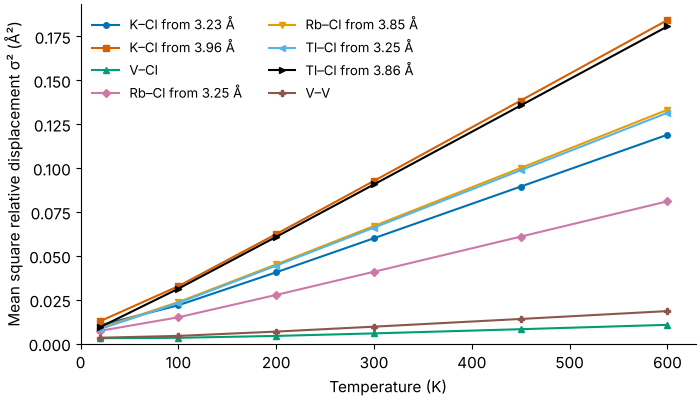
The mean σ² of each kind of near contact in S1264. A stiff bond has a small value that rises slowly.

#### Pair distribution

Every pair within 13.5 Å adds a Gaussian of variance σ² at its distance. With ρᵢⱼ(r) the pairs of two elements per Å and per atom, each counted from both of its atoms, ρ the atoms per Å³ and w an element's weight, G(r) = Σ wᵢ·wⱼ·ρᵢⱼ(r)/(⟨w⟩²·r) − 4πr·ρ. Here ρ = 1/24.649. For X-rays w is taken as the atomic number, and for neutrons it is the natural element's scattering length in pymatgen's table. That length is negative for V, whose pairs with the other elements give negative peaks. At 300 K, in 1/Å²:

| r (Å) | X-rays | neutrons |
| --- | --- | --- |
| 1.20 | −0.61 | −0.61 |
| 1.30 | −0.66 | −0.66 |
| 1.40 | −0.71 | −0.71 |
| 1.50 | −0.76 | −0.76 |
| 1.60 | −0.82 | −0.82 |
| 1.70 | −0.87 | −0.87 |
| 1.80 | −0.92 | −0.92 |
| 1.90 | −0.97 | −0.97 |
| 2.00 | −1.02 | −1.02 |
| 2.10 | −1.07 | −1.07 |
| 2.20 | −1.11 | −1.12 |
| 2.30 | −0.86 | −1.21 |
| 2.40 | 1.14 | −1.48 |
| 2.50 | 1.88 | −1.62 |
| 2.60 | −0.55 | −1.40 |
| 2.70 | −1.30 | −1.34 |
| 2.80 | −1.26 | −1.32 |
| 2.90 | −0.94 | −1.21 |
| 3.00 | −0.38 | −0.92 |
| 3.10 | 0.01 | −0.31 |
| 3.20 | 0.52 | 1.00 |
| 3.30 | 1.36 | 3.33 |
| 3.40 | 1.99 | 5.48 |
| 3.50 | 2.01 | 6.13 |
| 3.60 | 1.51 | 5.29 |
| 3.70 | 0.68 | 3.12 |
| 3.80 | −0.05 | 0.73 |
| 3.90 | −0.30 | −0.71 |
| 4.00 | −0.17 | −1.30 |
| 4.10 | 0.02 | −1.52 |
| 4.20 | 0.02 | −1.61 |
| 4.30 | −0.17 | −1.61 |
| 4.40 | −0.44 | −1.57 |
| 4.50 | −0.70 | −1.54 |
| 4.60 | −0.89 | −1.54 |
| 4.70 | −0.89 | −1.50 |
| 4.80 | −0.44 | −0.98 |
| 4.90 | 0.19 | −0.02 |
| 5.00 | 0.03 | −0.28 |
| 5.10 | −0.67 | −1.34 |
| 5.20 | −1.03 | −1.78 |
| 5.30 | −1.02 | −1.77 |
| 5.40 | −0.80 | −1.52 |
| 5.50 | −0.36 | −1.02 |
| 5.60 | 0.28 | −0.27 |
| 5.70 | 0.95 | 0.68 |
| 5.80 | 1.44 | 1.70 |
| 5.90 | 1.64 | 2.54 |
| 6.00 | 1.52 | 2.84 |
| 6.10 | 1.08 | 2.46 |
| 6.20 | 0.50 | 1.62 |
| 6.30 | 0.04 | 0.73 |
| 6.40 | −0.27 | 0.07 |
| 6.50 | −0.49 | −0.31 |
| 6.60 | −0.58 | −0.30 |
| 6.70 | −0.41 | 0.27 |
| 6.80 | −0.02 | 1.19 |
| 6.90 | 0.24 | 1.65 |
| 7.00 | 0.08 | 1.02 |
| 7.10 | −0.32 | −0.24 |
| 7.20 | −0.63 | −1.21 |
| 7.30 | −0.76 | −1.55 |
| 7.40 | −0.78 | −1.47 |
| 7.50 | −0.79 | −1.24 |
| 7.60 | −0.77 | −1.01 |
| 7.70 | −0.61 | −0.82 |
| 7.80 | −0.39 | −0.68 |
| 7.90 | −0.26 | −0.58 |
| 8.00 | −0.19 | −0.56 |

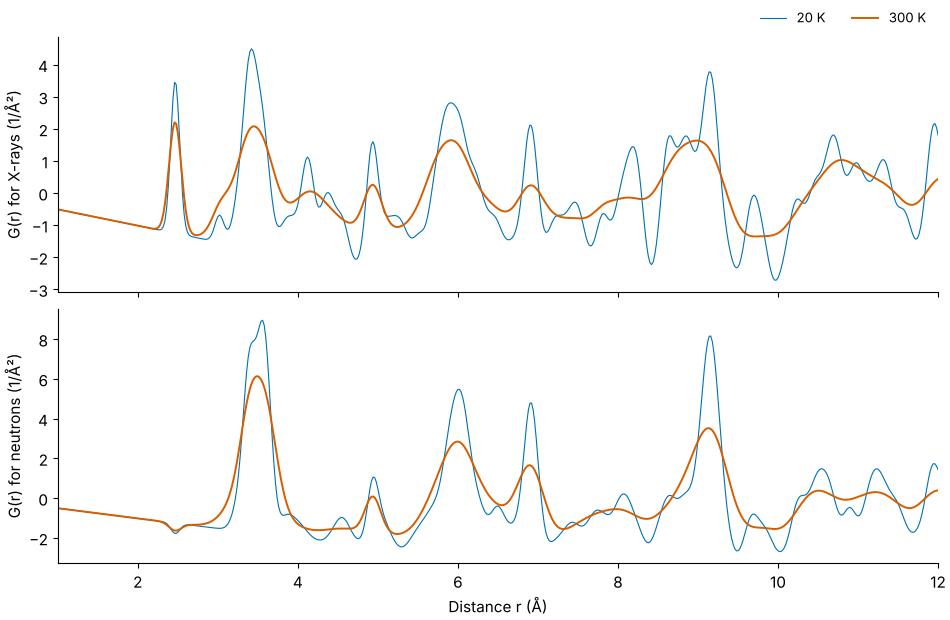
The reduced pair distribution function of S1264 at 20 and 300 K, weighted for X-rays and for neutrons. The peaks' widths come from harmonic vibration alone, with no instrument's blur.

#### Kinetic energies and isotopes

An atom's kinetic energy K is half of its share of every mode's energy, and its mean force constant is its mass times its mean square angular frequency. K exceeds the classical 3kT/2 by an amount that, when hot, goes as the force constant over the mass, so among one element's sites the stiffest draws the heavy isotopes most. Modes too soft to count elsewhere are given their classical energy here. For a nominal isotope one unit heavier than the element's mean mass m, whether or not it has one, ln β = (K/kT − 3/2)/(m + 1), to first order in the mass. For the first site below at 300 K that is (41.398/25.852 − 1.5)/(35.45 + 1) = 2.78×10⁻³. Between two phases at equilibrium the difference of their 1000 ln β is the vibrational part of the fractionation, per thousand. In the heaviest elements the nucleus's size matters more.

| Element | Atoms | Nearest neighbour (Å) | K at 20 K (meV) | K at 300 K | K at 600 K | Force constant (N/m) | 1000 ln β at 300 K | At 600 K |
| --- | --- | --- | --- | --- | --- | --- | --- | --- |
| Cl | 2 | 2.469 | 16.142 | 41.398 | 78.888 | 75 | 2.78 | 0.71 |
| Cl | 2 | 2.467 | 15.789 | 41.331 | 78.853 | 73 | 2.71 | 0.69 |
| Cl | 2 | 2.466 | 15.926 | 41.358 | 78.867 | 74 | 2.74 | 0.70 |
| Cl | 2 | 2.464 | 16.022 | 41.372 | 78.874 | 74 | 2.75 | 0.70 |
| Cl | 2 | 2.462 | 16.392 | 41.510 | 78.946 | 79 | 2.90 | 0.74 |
| Cl | 2 | 2.469 | 16.041 | 41.391 | 78.884 | 75 | 2.77 | 0.70 |
| Cl | 2 | 2.463 | 16.113 | 41.394 | 78.885 | 75 | 2.78 | 0.71 |
| Cl | 2 | 2.464 | 16.054 | 41.369 | 78.872 | 74 | 2.75 | 0.70 |
| Cl | 2 | 2.459 | 16.044 | 41.414 | 78.897 | 76 | 2.80 | 0.71 |
| K | 2 | 3.227 | 6.988 | 39.225 | 77.780 | 14 | 0.43 | 0.11 |
| V | 2 | 2.464 | 19.907 | 42.719 | 79.570 | 164 | 2.93 | 0.75 |
| V | 1 | 2.464 | 19.750 | 42.652 | 79.535 | 161 | 2.89 | 0.74 |
| V | 1 | 2.463 | 20.111 | 42.800 | 79.612 | 167 | 3.00 | 0.77 |
| V | 2 | 2.459 | 19.913 | 42.716 | 79.568 | 164 | 2.93 | 0.75 |
| Rb | 2 | 3.254 | 5.999 | 39.102 | 77.718 | 22 | 0.14 | 0.04 |
| Tl | 2 | 3.252 | 3.608 | 38.860 | 77.597 | 13 | 0.02 | 0.00 |

### Limits

As a test, six supercells were drawn from the harmonic phonons' own distribution of displacements, with zero-point motion. This is the rms force that the harmonic constants miss in them, as a share of the whole, at the first of 100, 300 and 600 K where it passes 40%. A large share need not shift an element's mean frequency much.

| T (K) | All atoms of S1264 | Cl | K | V | Rb | Tl |
| --- | --- | --- | --- | --- | --- | --- |
| 300 | 34% | 33% | 67% | 26% | 53% | 56% |
| 600 | 52% | 51% | 78% | 35% | 67% | 81% |

The motion is harmonic, so the peaks are symmetric. These values have no error bar of their own. The potential has no spins, so magnetic order, its heat capacity and its coupling to the lattice are left out. In S1264 52% of the rms force at 600 K isn't harmonic, so its values at that temperature and above are rough. For K in S1264 67% of the rms force isn't harmonic at 300 K, so that element's motion is rough from there. No separate long-range electric term is added to the phonons, so the splitting of longitudinal from transverse optical modes is missing at Γ and rough near it. A shell ends at the widest gap in its distances that begins within 1.35 times the shortest. For loose contacts a small change of structure can move that end far, so their counts and means can't be compared between polymorphs. The Tl–Cl contacts stop at 4.074 Å, and the next is at 5.826 Å.
